# Simulated properties of PoPtO3, polymorph S6

The nominal charges in PoPtO3 are Po +2, Pt +4 and O -2. A structure search gave the polymorphs and their orderings their names. PET-MAD and PET-OMat are open learned potentials, and are named wherever they're used. These logs supplement a report on the compound, whose other calculations supply the inputs that aren't derived here.

S6, an ordered state, as relaxed in r²SCAN+rVV10 with no U, in fractional coordinates:
P21/m; a 3.742, b 6.754, c 5.366, α 90.0, β 90.6, γ 90.0
Po 2e 0.315 0.750 0.524
Pt 2b 0.500 0.500 0.000
O 4f 0.260 0.054 0.327
O 2e 0.356 0.250 0.815
Po has 5 O at 2.21–2.32 Å; Pt has 4 O at 2.01–2.03 Å.
By those neighbours, the Po polyhedra share edges with one another and form chains; the Pt polyhedra share corners with one another and form chains. All the bonds between cations and anions together form sheets.

A calculation below may use another cell or other axes, or relax the structure again.

## Thermal expansion and heat capacity of polymorph S6

The potential here is PET-MAD (pet-mad-s v1.6.0), an open one that learned r²SCAN and covers these elements. It has no spin–orbit coupling, and no bar covers that. Po is given a mass of 208.98, and the heat and damage of radioactive decay are left out.

A harmonic crystal doesn't expand. A real one does because its frequencies change with strain, so that straining it can lower the phonons' free energy at the cost of some elastic energy. Two routes are taken. The first expands to first order about the static structure, which gives every direction. The second finds the least of the free energy over several volumes, which also gives the bulk modulus against temperature, but it keeps the static shape of the cell at each volume. Neither includes the change of frequency that the phonons' own amplitudes bring.

### Polymorph S6

The structure (P2_1/m, 10 atoms) was taken from DFT and relaxed again in PET-MAD, since phonons need a structure at rest in the forces that are used. Its volume went from 13.560 to 14.159 Å³ per atom, a change of 4.4%, and the furthest that an atom moved within the cell was 0.083 Å. The conventional cell is then a = 3.883, b = 6.837 and c = 5.333 Å, with α = 90.0°, β = 90.2° and γ = 90.0°.

The force constants come from moving each of the 10 atoms of the primitive cell by ±0.02 Å along three axes, in a supercell of 400 atoms whose shortest repeat is 19.0 Å. On a mesh of 16×12×10 wave vectors, which avoids Γ, the frequencies reach 18.49 THz and average 9.47 THz. The lowest is 0.21 THz, so none is imaginary.

The mesh's modes are spread as follows, per atom of the crystal. Each mode is divided among the elements by their shares of its kinetic energy.

| Frequency (THz) | All | O | Pt | Po |
| --- | --- | --- | --- | --- |
| 0.00 to 0.62 | 0.0046 | 0.0005 | 0.0020 | 0.0021 |
| 0.62 to 1.23 | 0.0477 | 0.0048 | 0.0204 | 0.0225 |
| 1.23 to 1.85 | 0.1640 | 0.0144 | 0.0666 | 0.0830 |
| 1.85 to 2.47 | 0.1890 | 0.0169 | 0.0862 | 0.0859 |
| 2.47 to 3.08 | 0.2284 | 0.0100 | 0.1067 | 0.1118 |
| 3.08 to 3.70 | 0.1382 | 0.0062 | 0.0643 | 0.0677 |
| 3.70 to 4.31 | 0.1801 | 0.0124 | 0.0785 | 0.0892 |
| 4.31 to 4.93 | 0.1261 | 0.0101 | 0.0518 | 0.0643 |
| 4.93 to 5.55 | 0.1219 | 0.0104 | 0.0648 | 0.0467 |
| 6.16 to 6.78 | 0.0025 | 0.0024 | 0.0001 | 0.0000 |
| 6.78 to 7.40 | 0.0077 | 0.0073 | 0.0003 | 0.0001 |
| 7.40 to 8.01 | 0.0120 | 0.0113 | 0.0006 | 0.0001 |
| 8.01 to 8.63 | 0.0185 | 0.0172 | 0.0010 | 0.0004 |
| 8.63 to 9.24 | 0.0359 | 0.0331 | 0.0016 | 0.0013 |
| 9.24 to 9.86 | 0.1181 | 0.1107 | 0.0020 | 0.0054 |
| 9.86 to 10.48 | 0.0701 | 0.0671 | 0.0011 | 0.0019 |
| 10.48 to 11.09 | 0.1023 | 0.0964 | 0.0023 | 0.0035 |
| 11.09 to 11.71 | 0.1046 | 0.0996 | 0.0028 | 0.0021 |
| 11.71 to 12.33 | 0.1573 | 0.1478 | 0.0070 | 0.0025 |
| 12.33 to 12.94 | 0.1220 | 0.1158 | 0.0047 | 0.0015 |
| 12.94 to 13.56 | 0.1195 | 0.1165 | 0.0015 | 0.0015 |
| 13.56 to 14.17 | 0.0809 | 0.0787 | 0.0014 | 0.0008 |
| 14.17 to 14.79 | 0.1606 | 0.1487 | 0.0103 | 0.0016 |
| 14.79 to 15.41 | 0.1269 | 0.1193 | 0.0065 | 0.0010 |
| 15.41 to 16.02 | 0.1658 | 0.1600 | 0.0047 | 0.0012 |
| 16.02 to 16.64 | 0.0878 | 0.0847 | 0.0026 | 0.0005 |
| 16.64 to 17.26 | 0.1060 | 0.1014 | 0.0036 | 0.0010 |
| 17.26 to 17.87 | 0.0471 | 0.0446 | 0.0024 | 0.0001 |
| 17.87 to 18.49 | 0.1543 | 0.1518 | 0.0023 | 0.0002 |

#### Heat capacity and entropy

With x = hν/kT, a mode adds k·x²eˣ/(eˣ − 1)² to the heat capacity, k[x/(eˣ − 1) − ln(1 − e⁻ˣ)] to the entropy, and hν/2 + kT ln(1 − e⁻ˣ) to the free energy. These are averaged over the mesh, and given per atom. The mean square frequency is 121.60 THz², which corresponds to a Debye temperature of (h/k)·√(5⟨ν²⟩/3) = 683 K.

| T (K) | Free energy (meV) | Energy (meV) | Entropy (k) | Cv (k) | Cv (J/(g K)) |
| --- | --- | --- | --- | --- | --- |
| 0 | 58.72 | 58.72 | 0.0000 | 0.0000 | 0.0000 |
| 30 | 58.62 | 58.98 | 0.1391 | 0.3120 | 0.0287 |
| 40 | 58.45 | 59.32 | 0.2523 | 0.4801 | 0.0441 |
| 50 | 58.18 | 59.80 | 0.3755 | 0.6252 | 0.0575 |
| 75 | 57.04 | 61.46 | 0.6847 | 0.9037 | 0.0831 |
| 100 | 55.25 | 63.67 | 0.9769 | 1.1370 | 0.1046 |
| 125 | 52.84 | 66.36 | 1.2550 | 1.3629 | 0.1253 |
| 150 | 49.85 | 69.53 | 1.5227 | 1.5776 | 0.1451 |
| 200 | 42.18 | 77.15 | 2.0288 | 1.9411 | 0.1785 |
| 250 | 32.43 | 86.11 | 2.4921 | 2.2067 | 0.2029 |
| 300 | 20.77 | 96.05 | 2.9120 | 2.3940 | 0.2202 |
| 350 | 7.39 | 106.67 | 3.2916 | 2.5266 | 0.2323 |
| 400 | −7.55 | 117.77 | 3.6355 | 2.6221 | 0.2411 |
| 450 | −23.89 | 129.23 | 3.9486 | 2.6925 | 0.2476 |
| 500 | −41.53 | 140.95 | 4.2352 | 2.7456 | 0.2525 |
| 600 | −80.27 | 164.94 | 4.7427 | 2.8182 | 0.2592 |
| 700 | −123.07 | 189.44 | 5.1809 | 2.8641 | 0.2634 |
| 800 | −169.41 | 214.26 | 5.5654 | 2.8947 | 0.2662 |
| 900 | −218.87 | 239.30 | 5.9077 | 2.9161 | 0.2682 |
| 1000 | −271.13 | 264.50 | 6.2158 | 2.9317 | 0.2696 |

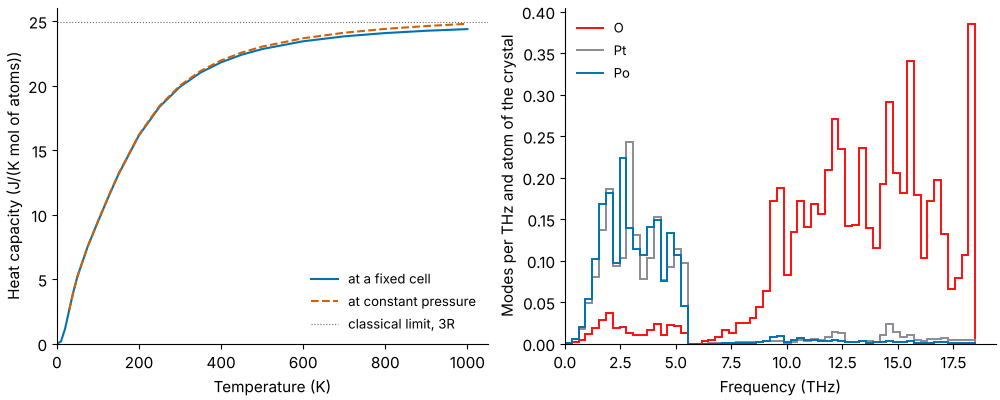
The lattice's heat capacity in S6 (left), and the density of the phonons from which it comes, divided among the elements by their shares of each mode's kinetic energy (right).

#### Stiffness

The cell was strained by ±0.6% in each of the six Voigt directions, with shears as engineering strains, and its atoms were relaxed each time. x, y and z are the Cartesian axes in which the conventional cell's unit vectors are a = (1.000, 0.000, 0.000), b = (0.000, 1.000, 0.000), c = (−0.004, 0.000, 1.000). Stresses are in GPa, and positive in tension.

| Strain | xx | yy | zz | yz | xz | xy | Energy (meV/atom) | Largest shift (Å) |
| --- | --- | --- | --- | --- | --- | --- | --- | --- |
| +xx | 0.440 | 0.200 | 0.298 | −0.003 | −0.083 | 0.004 | 0.119 | 0.008 |
| −xx | −0.486 | −0.221 | −0.319 | 0.002 | 0.080 | −0.003 | 0.127 | 0.008 |
| +yy | 0.199 | 1.202 | 0.241 | −0.001 | −0.031 | −0.001 | 0.320 | 0.015 |
| −yy | −0.222 | −1.225 | −0.248 | 0.001 | 0.031 | 0.001 | 0.324 | 0.015 |
| +zz | 0.312 | 0.237 | 1.149 | −0.008 | −0.147 | 0.005 | 0.305 | 0.010 |
| −zz | −0.307 | −0.253 | −1.173 | 0.006 | 0.121 | −0.003 | 0.309 | 0.009 |
| +yz | 0.000 | 0.000 | −0.004 | 0.470 | −0.003 | −0.039 | 0.124 | 0.004 |
| −yz | 0.006 | 0.001 | 0.010 | −0.471 | −0.012 | 0.040 | 0.125 | 0.004 |
| +xz | −0.077 | −0.029 | −0.119 | 0.003 | 0.115 | −0.005 | 0.031 | 0.005 |
| −xz | 0.087 | 0.033 | 0.147 | −0.006 | −0.144 | 0.007 | 0.036 | 0.006 |
| +xy | 0.004 | −0.003 | 0.013 | −0.040 | −0.016 | 0.197 | 0.052 | 0.005 |
| −xy | −0.003 | −0.001 | 0.004 | 0.039 | −0.004 | −0.196 | 0.052 | 0.005 |

Each column of the stiffness is the difference between two such stresses over 0.012. So C₁₁ = (0.440 − (−0.486))/0.012 = 77.2 GPa. Making the matrix symmetric and giving it the relaxed structure's symmetry changes no entry by more than 0.1 GPa.

| C (GPa) | xx | yy | zz | yz | xz | xy |
| --- | --- | --- | --- | --- | --- | --- |
| xx | 77.2 | 35.1 | 51.5 | −0.5 | −13.6 | 0.6 |
| yy | 35.1 | 202.3 | 40.8 | −0.1 | −5.2 | −0.2 |
| zz | 51.5 | 40.8 | 193.5 | −1.2 | −22.3 | 0.8 |
| yz | −0.5 | −0.1 | −1.2 | 78.4 | 0.7 | −6.5 |
| xz | −13.6 | −5.2 | −22.3 | 0.7 | 21.6 | −1.0 |
| xy | 0.6 | −0.2 | 0.8 | −6.5 | −1.0 | 32.7 |

Its least eigenvalue is 17.5 GPa, so it resists every strain. Its inverse is the compliance S, and one over the sum of S's upper left nine entries is the static bulk modulus under even pressure, 58.1 GPa.

#### Grüneisen parameters

The force constants were calculated again in each of the twelve strained cells. A mode with eigenvector e and angular frequency ω then has γᵢ = −⟨e|∂D/∂εᵢ|e⟩/(2ω²) = −∂ln ω/∂εᵢ, where D is the dynamical matrix, and its volume parameter is the mean of γ along x, y and z. The optical modes at Γ are these. Modes within 0.005 THz share their mean. No separate long-range electric term is added to the phonons, so the splitting of longitudinal from transverse optical modes is missing at Γ and rough near it.

| Mode | THz | Mostly | γ xx | γ yy | γ zz | γ volume |
| --- | --- | --- | --- | --- | --- | --- |
| 4 | 1.56 | Pt 48% | 1.06 | 3.52 | −0.62 | 1.32 |
| 5 | 2.72 | Po 97% | −0.65 | 0.12 | −0.01 | −0.18 |
| 6 | 2.89 | Pt 50% | −0.56 | −0.39 | 0.49 | −0.15 |
| 7 | 3.03 | Pt 95% | 0.57 | −0.45 | 1.02 | 0.38 |
| 8 | 3.24 | Po 95% | −2.62 | −0.07 | −2.33 | −1.67 |
| 9 | 3.94 | Pt 74% | −0.02 | 2.46 | 0.45 | 0.96 |
| 10 | 4.39 | Pt 70% | −0.14 | 0.72 | 0.63 | 0.40 |
| 11 | 5.36 | Po 97% | 0.39 | 2.64 | −0.02 | 1.00 |
| 12 | 5.46 | Pt 65% | 0.04 | 0.35 | 0.58 | 0.32 |
| 13 | 8.79 | O 82% | −0.35 | 2.11 | −0.24 | 0.51 |
| 14 | 9.33 | O 97% | 0.38 | 2.45 | 0.89 | 1.24 |
| 15 | 10.39 | O 100% | 0.74 | 2.04 | 1.20 | 1.33 |
| 16 | 10.91 | O 98% | −0.58 | −1.65 | −0.23 | −0.82 |
| 17 | 11.23 | O 94% | 0.00 | 1.20 | 0.17 | 0.46 |
| 18 | 11.82 | O 99% | −0.03 | −0.81 | −0.51 | −0.45 |
| 19 | 12.35 | O 89% | 0.18 | 1.69 | 1.11 | 0.99 |
| 20 | 12.70 | O 100% | 0.40 | 1.97 | 0.73 | 1.03 |
| 21 | 13.42 | O 97% | −0.21 | −1.48 | −0.76 | −0.81 |
| 22 | 14.54 | O 87% | 0.61 | 0.54 | 1.60 | 0.92 |
| 23 | 14.90 | O 84% | 0.11 | 0.00 | 1.15 | 0.42 |
| 24 | 15.24 | O 98% | −0.13 | −0.43 | 0.27 | −0.10 |
| 25 | 15.34 | O 99% | −0.14 | −0.28 | 0.62 | 0.07 |
| 26 | 15.73 | O 100% | 0.79 | 0.90 | 2.38 | 1.35 |
| 27 | 16.75 | O 98% | 0.24 | 0.38 | 0.48 | 0.37 |
| 28 | 16.86 | O 100% | 0.79 | 0.81 | 1.70 | 1.10 |
| 29 | 17.39 | O 94% | −0.02 | 0.51 | 0.61 | 0.37 |
| 30 | 18.40 | O 100% | −0.02 | 0.22 | 0.85 | 0.35 |

Over the whole mesh, with the branches numbered by frequency at each wave vector:

| Branch | Range (THz) | Mean γ | Its standard deviation | Heat capacity at 300 K (k) | Mostly |
| --- | --- | --- | --- | --- | --- |
| 1 | 0.21 to 2.00 | 0.82 | 1.76 | 0.996 | Po 48% |
| 2 | 0.29 to 2.11 | 1.07 | 1.19 | 0.994 | Po 54% |
| 3 | 0.45 to 2.30 | 1.11 | 1.08 | 0.992 | Po 49% |
| 4 | 1.62 to 2.51 | 1.31 | 1.01 | 0.990 | Pt 51% |
| 5 | 2.38 to 2.91 | 0.55 | 0.66 | 0.985 | Po 67% |
| 6 | 2.56 to 3.09 | 0.14 | 0.48 | 0.982 | Pt 56% |
| 7 | 2.93 to 3.63 | 0.48 | 0.32 | 0.979 | Pt 63% |
| 8 | 3.17 to 4.18 | 0.21 | 0.51 | 0.972 | Po 59% |
| 9 | 3.57 to 4.46 | 0.59 | 0.22 | 0.966 | Po 48% |
| 10 | 3.62 to 4.64 | 0.59 | 0.18 | 0.962 | Pt 49% |
| 11 | 4.59 to 5.33 | 0.99 | 0.25 | 0.951 | Po 58% |
| 12 | 4.92 to 5.47 | 0.42 | 0.14 | 0.944 | Pt 60% |
| 13 | 6.28 to 9.91 | 0.83 | 0.25 | 0.855 | O 93% |
| 14 | 9.26 to 10.14 | 0.98 | 0.25 | 0.824 | O 94% |
| 15 | 9.57 to 10.92 | 0.70 | 0.58 | 0.799 | O 95% |
| 16 | 10.17 to 11.63 | 0.09 | 0.65 | 0.778 | O 94% |
| 17 | 10.81 to 12.10 | 0.27 | 0.51 | 0.756 | O 95% |
| 18 | 11.18 to 12.50 | 0.11 | 0.52 | 0.743 | O 95% |
| 19 | 12.02 to 12.86 | 0.50 | 0.49 | 0.728 | O 93% |
| 20 | 12.23 to 13.79 | 0.25 | 0.52 | 0.706 | O 98% |
| 21 | 12.74 to 13.86 | −0.33 | 0.46 | 0.692 | O 97% |
| 22 | 13.67 to 14.87 | 0.03 | 0.32 | 0.662 | O 96% |
| 23 | 14.21 to 15.14 | 0.55 | 0.25 | 0.646 | O 93% |
| 24 | 14.37 to 15.35 | 0.57 | 0.20 | 0.637 | O 93% |
| 25 | 15.05 to 15.88 | 0.52 | 0.34 | 0.615 | O 96% |
| 26 | 15.12 to 15.98 | 0.71 | 0.30 | 0.607 | O 96% |
| 27 | 15.81 to 16.89 | 0.66 | 0.27 | 0.580 | O 97% |
| 28 | 16.20 to 17.28 | 0.94 | 0.18 | 0.562 | O 95% |
| 29 | 17.40 to 18.33 | 0.39 | 0.01 | 0.527 | O 96% |
| 30 | 18.33 to 18.49 | 0.36 | 0.02 | 0.508 | O 99% |

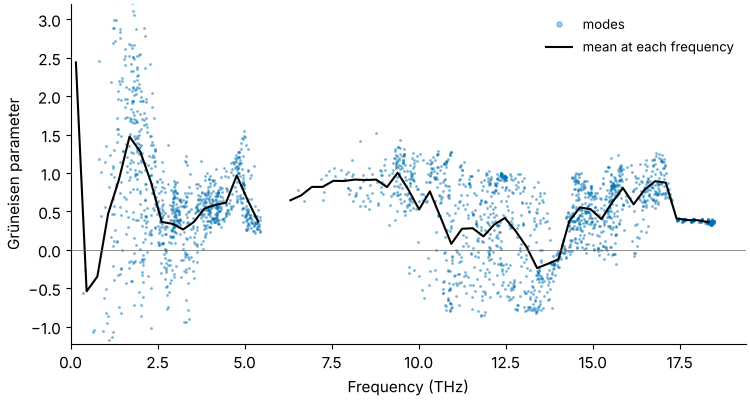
The volume Grüneisen parameters of 2,500 modes of S6 picked at random from the mesh, of which 27 lie outside the plot. A positive one softens as the crystal swells. Modes with a negative one hold 16.6% of the heat capacity at 300 K.

#### Expansion to first order

Warming at a fixed cell builds up a thermal pressure, positive in compression, whose slope with temperature is Σ c·γᵢ/V over the modes, where c is a mode's heat capacity. Letting the cell yield turns that into α = S·Σ c·γ/V. At 300 K, Cv = 2.3940 k per atom and V = 14.159 Å³ per atom, so Cv/V = 2.3345 MPa/K.

| Direction | γ, weighted by heat capacity | Thermal pressure's slope (MPa/K) | α (10⁻⁶/K) |
| --- | --- | --- | --- |
| xx | 0.379 | 0.886 | 9.11 |
| yy | 0.674 | 1.574 | 5.40 |
| zz | 0.655 | 1.529 | 7.79 |
| yz | −0.040 | −0.094 | −1.05 |
| xz | 0.136 | 0.319 | 30.06 |
| xy | 0.039 | 0.090 | 3.13 |

The first three add up to a volume coefficient of 22.3×10⁻⁶/K, and the shears are engineering strains. The tensor's principal values are −6.8, 5.5, 23.5×10⁻⁶/K. Zero-point motion alone swells the static cell by 0.35% in volume. The heat capacity at constant pressure adds T·V·α·C·α, which is 0.0118 k per atom at 300 K.

| T (K) | γ = αBV/Cv | α along a (10⁻⁶/K) | along b | along c | α volume | Volume over the static one (%) | Cp (J/(K mol of atoms)) |
| --- | --- | --- | --- | --- | --- | --- | --- |
| 30 | 1.288 | 5.62 | −0.13 | 1.22 | 6.75 | 0.362 | 2.595 |
| 40 | 1.140 | 7.36 | 0.04 | 1.74 | 9.19 | 0.370 | 3.994 |
| 50 | 1.050 | 8.47 | 0.34 | 2.15 | 11.02 | 0.380 | 5.202 |
| 75 | 0.919 | 9.74 | 1.27 | 2.87 | 13.95 | 0.411 | 7.524 |
| 100 | 0.827 | 10.06 | 2.18 | 3.47 | 15.79 | 0.449 | 9.470 |
| 125 | 0.752 | 10.04 | 2.97 | 4.10 | 17.20 | 0.490 | 11.355 |
| 150 | 0.694 | 9.91 | 3.60 | 4.77 | 18.38 | 0.534 | 13.150 |
| 200 | 0.619 | 9.59 | 4.49 | 6.00 | 20.19 | 0.631 | 16.193 |
| 250 | 0.578 | 9.32 | 5.04 | 6.97 | 21.44 | 0.735 | 18.423 |
| 300 | 0.555 | 9.12 | 5.40 | 7.67 | 22.30 | 0.845 | 20.003 |
| 350 | 0.540 | 8.97 | 5.63 | 8.18 | 22.90 | 0.958 | 21.129 |
| 400 | 0.530 | 8.87 | 5.80 | 8.55 | 23.33 | 1.073 | 21.946 |
| 450 | 0.523 | 8.79 | 5.92 | 8.83 | 23.64 | 1.191 | 22.555 |
| 500 | 0.518 | 8.72 | 6.00 | 9.04 | 23.88 | 1.310 | 23.018 |
| 600 | 0.511 | 8.64 | 6.12 | 9.33 | 24.20 | 1.550 | 23.667 |
| 700 | 0.507 | 8.59 | 6.19 | 9.51 | 24.40 | 1.793 | 24.093 |
| 800 | 0.505 | 8.55 | 6.24 | 9.64 | 24.54 | 2.038 | 24.392 |
| 900 | 0.503 | 8.52 | 6.28 | 9.72 | 24.63 | 2.284 | 24.614 |
| 1000 | 0.502 | 8.51 | 6.30 | 9.78 | 24.70 | 2.531 | 24.786 |

Under 30 K the mesh is too coarse for the few modes that count.

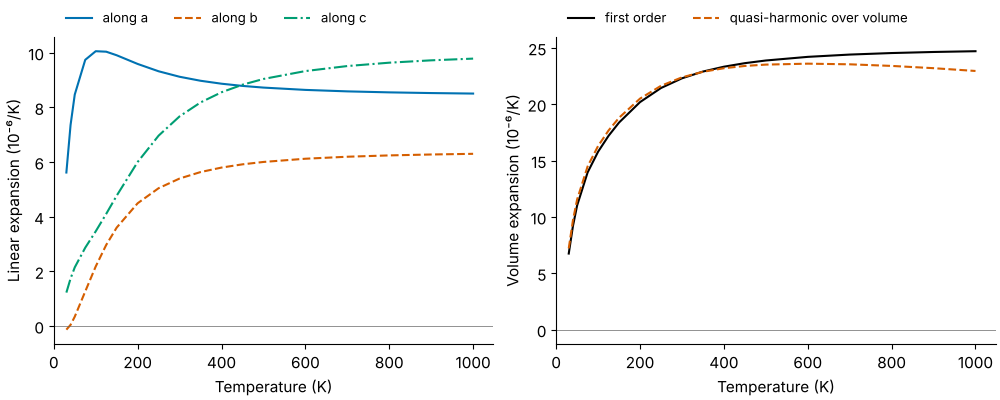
The coefficients of thermal expansion of S6, along the conventional cell's axes to first order (left) and of its volume (right). The quasi-harmonic curve ends where its least free energy leaves the volumes in the fit, or at 1,000 K.

#### The quasi-harmonic approximation over volume

At each of these volumes the cell's shape and the atoms were relaxed in the static potential, and the phonons were calculated again. Energies are in meV per atom, the static one being measured from the static minimum.

| Change (%) | Volume (Å³/atom) | Static energy | Static pressure (GPa) | Lowest mode (THz) | Mean (THz) | Phonons' free energy at 0 K | 300 K | 600 K | 900 K | In the fit |
| --- | --- | --- | --- | --- | --- | --- | --- | --- | --- | --- |
| 0.0 | 14.159 | 0.00 | 0.000 | 0.21 | 9.466 | 58.72 | 20.77 | −80.27 | −218.87 | yes |
| 1.0 | 14.300 | 0.24 | −0.542 | 0.20 | 9.437 | 58.54 | 20.32 | −81.09 | −220.08 | yes |
| 2.0 | 14.442 | 0.93 | −1.006 | 0.19 | 9.412 | 58.39 | 19.92 | −81.85 | −221.20 | yes |
| 3.5 | 14.654 | 2.66 | −1.567 | 0.17 | 9.385 | 58.22 | 19.42 | −82.79 | −222.59 | yes |
| 5.0 | 14.867 | 5.03 | −1.996 | 0.16 | 9.368 | 58.12 | 19.04 | −83.51 | −223.66 | yes |
| 7.0 | 15.150 | 8.95 | −2.414 | 0.14 | 9.357 | 58.05 | 18.66 | −84.27 | −224.79 | yes |
| 9.5 | 15.504 | 14.68 | −2.742 | 0.12 | 9.350 | 58.00 | 18.15 | −85.29 | −226.32 | yes |

The scan's 2 volumes below the static one aren't shown, and the fit uses 2 of them.

The static energy is fitted by a third-order Birch–Murnaghan curve, which gives the calculated pressures within 0.04 GPa, and the phonons' free energy by a parabola, which misses it at 300 K by at most 0.086 meV per atom. Their sum F is least at the equilibrium volume. There B = V·∂²F/∂V², α = (∂s/∂V)/B with s the entropy, and Cp = Cv + T·V·B·α².

| T (K) | Volume (Å³/atom) | B (GPa) | α volume (10⁻⁶/K) | The same to first order | Cp (J/(K mol of atoms)) |
| --- | --- | --- | --- | --- | --- |
| 0 | 14.2069 | 56.9 | 0.0 | 0.0 | 0.000 |
| 50 | 14.2105 | 56.7 | 11.6 | 11.0 | 5.216 |
| 75 | 14.2154 | 56.6 | 14.5 | 14.0 | 7.535 |
| 100 | 14.2207 | 56.4 | 16.3 | 15.8 | 9.480 |
| 125 | 14.2268 | 56.2 | 17.7 | 17.2 | 11.366 |
| 150 | 14.2333 | 56.0 | 18.8 | 18.4 | 13.160 |
| 200 | 14.2472 | 55.6 | 20.5 | 20.2 | 16.198 |
| 250 | 14.2622 | 55.3 | 21.6 | 21.4 | 18.421 |
| 300 | 14.2781 | 54.9 | 22.4 | 22.3 | 19.993 |
| 350 | 14.2944 | 54.6 | 22.9 | 22.9 | 21.109 |
| 400 | 14.3107 | 54.3 | 23.2 | 23.3 | 21.917 |
| 450 | 14.3274 | 54.0 | 23.4 | 23.6 | 22.515 |
| 500 | 14.3441 | 53.7 | 23.5 | 23.9 | 22.968 |
| 600 | 14.3782 | 53.1 | 23.6 | 24.2 | 23.595 |
| 700 | 14.4120 | 52.6 | 23.5 | 24.4 | 23.999 |
| 800 | 14.4458 | 52.2 | 23.4 | 24.5 | 24.274 |
| 900 | 14.4796 | 51.8 | 23.2 | 24.6 | 24.471 |
| 1000 | 14.5130 | 51.4 | 22.9 | 24.7 | 24.618 |

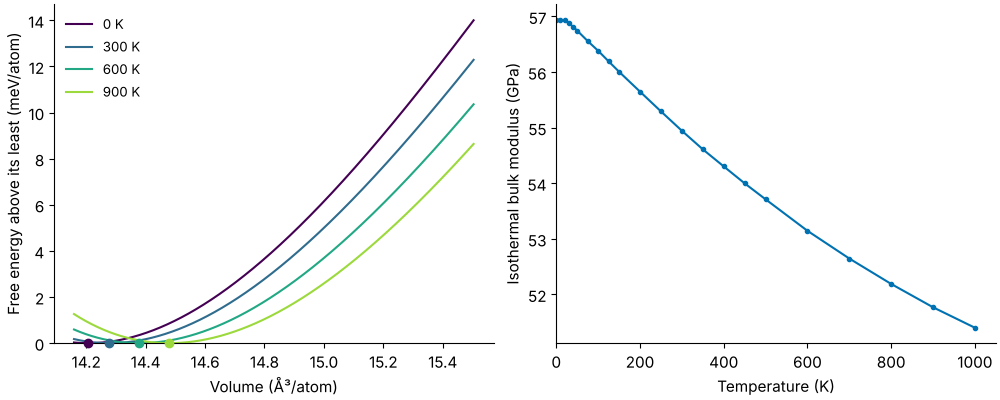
The fitted quasi-harmonic free energy of S6 against volume, each curve measured from its own lowest value, with a dot on each minimum that lies inside the range (left). The bulk modulus is the curvature at the minimum (right). Volumes below the static one aren't shown.

#### Error bars

The first-order calculation was repeated with a supercell of 160 atoms, a mesh of 12×8×6 and strains of ±1.0%. Its lowest mode is 0.28 THz. At 300 K the two runs give the following.

| Run | α along a (10⁻⁶/K) | along b | along c | α volume | γ = αBV/Cv | Static B (GPa) | Cp (J/(K mol of atoms)) | Entropy (J/(K mol of atoms)) |
| --- | --- | --- | --- | --- | --- | --- | --- | --- |
| Main | 9.12 | 5.40 | 7.67 | 22.30 | 0.55 | 58.07 | 20.00 | 24.21 |
| Repeated | 7.28 | 5.09 | 8.64 | 21.06 | 0.52 | 58.01 | 19.99 | 24.24 |

The fit over volume was repeated without an outer volume.

| Fit | B (GPa) | α volume (10⁻⁶/K) |
| --- | --- | --- |
| All volumes | 54.94 | 22.38 |
| Without the smallest | 54.64 | 22.50 |
| Without the largest | 56.16 | 22.29 |

The potential was tested against r²SCAN+rVV10 in a cell of 20 atoms of S6, at rest and with every atom moved at random by about 0.06 Å along each axis, one way and then the opposite way. The part of the forces that changes sign is harmonic, and the part that keeps its sign is anharmonic.

| Part | DFT's rms force (eV/Å) | The potential's over DFT's, by least squares | Rms miss |
| --- | --- | --- | --- |
| Harmonic | 1.1858 | 0.95 | 7% |
| Anharmonic | 0.2273 | 0.92 | 24% |

Scaling each set of constants to match DFT gives a further row. The expansion goes as the cubic constants over the square of the harmonic ones, γ as their plain ratio, B as the harmonic ones, and the entropy as −1.5R times their logarithm.

| Value | Source | Arithmetic | Change |
| --- | --- | --- | --- |
| Volume expansion, first order (10⁻⁶/K) | supercell, mesh and strain | 21.06 − 22.30 | −1.24 |
| Volume expansion, first order (10⁻⁶/K) | the two theories | 22.38 − 22.30 | 0.08 |
| Volume expansion, first order (10⁻⁶/K) | the potential against DFT | 22.30 × (0.95²/0.92 − 1) | −0.42 |
| Volume expansion, quasi-harmonic over volume (10⁻⁶/K) | the two theories | 22.30 − 22.38 | −0.08 |
| Volume expansion, quasi-harmonic over volume (10⁻⁶/K) | the fit's range | 22.50 − 22.38 | 0.12 |
| Volume expansion, quasi-harmonic over volume (10⁻⁶/K) | the potential against DFT | 22.38 × (0.95²/0.92 − 1) | −0.43 |
| Grüneisen parameter, αBV/Cv | supercell, mesh and strain | 0.52 − 0.55 | −0.03 |
| Grüneisen parameter, αBV/Cv | the two theories | 0.08 × 0.0249, which is BV/Cv in 10⁶ K | 0.00 |
| Grüneisen parameter, αBV/Cv | the potential against DFT | 0.55 × (0.95/0.92 − 1) | 0.02 |
| Cp (J/(K mol of atoms)) | supercell, mesh and strain | 19.99 − 20.00 | −0.01 |
| Cp (J/(K mol of atoms)) | the expansion's bar | 2 × 1.31/35.84 × 0.10, which is Cp − Cv; 35.84 is the sum of the principal expansions without their signs | 0.01 |
| Vibrational entropy (J/(K mol of atoms)) | supercell, mesh and strain | 24.24 − 24.21 | 0.03 |
| Vibrational entropy (J/(K mol of atoms)) | the potential against DFT | 1.5R × ln 0.95 | −0.64 |
| Static bulk modulus (GPa) | supercell, mesh and strain | 58.01 − 58.07 | −0.06 |
| Static bulk modulus (GPa) | the potential against DFT | 58.07 × (1/0.95 − 1) | 3.06 |
| Bulk modulus, quasi-harmonic over volume (GPa) | the fit's range | 56.16 − 54.94 | 1.22 |
| Bulk modulus, quasi-harmonic over volume (GPa) | the potential against DFT | 54.94 × (1/0.95 − 1) | 2.89 |

A value's bar is the root of the sum of the squares of its changes, and at least one in the last place that is printed.

### The polymorph's values

| At 300 K | Value | Error bar | The bar covers |
| --- | --- | --- | --- |
| Volume expansion, first order (10⁻⁶/K) | 22.3 | ±1.3 | supercell, mesh and strain; the two theories; the potential against DFT |
| Volume expansion, quasi-harmonic over volume (10⁻⁶/K) | 22.4 | ±0.5 | the two theories; the fit's range; the potential against DFT |
| Grüneisen parameter, αBV/Cv | 0.55 | ±0.04 | supercell, mesh and strain; the two theories; the potential against DFT |
| Cp (J/(K mol of atoms)) | 20.00 | ±0.01 | supercell, mesh and strain; the expansion's bar |
| Vibrational entropy (J/(K mol of atoms)) | 24.21 | ±0.64 | supercell, mesh and strain; the potential against DFT |
| Static bulk modulus (GPa) | 58.1 | ±3.1 | supercell, mesh and strain; the potential against DFT |
| Bulk modulus, quasi-harmonic over volume (GPa) | 54.9 | ±3.1 | the fit's range; the potential against DFT |
| Cp (J/(g K)) | 0.221 | ±0.001 | supercell, mesh and strain; the expansion's bar |
| Debye temperature of the hot limit, from the mean square frequency (K) | 683 | not calculated | nothing |

The linear expansion of S6 at 300 K, to first order and in 10⁻⁶/K, is:

| Run | Along a | Along b | Along c | Least principal value | Middle | Greatest |
| --- | --- | --- | --- | --- | --- | --- |
| Main | 9.1 | 5.4 | 7.7 | −6.8 | 5.5 | 23.5 |
| Repeated with other settings | 7.3 | 5.1 | 8.6 | 0.9 | 5.7 | 14.5 |

No bar covers anharmonicity beyond the quasi-harmonic level or the functional's error. The test against DFT enters only as overall ratios of the forces in a fixed cell, and strains nothing, so the potential's error can be far over these bars, most of all in the bulk modulus. As relaxed in the potential, S6 has only the symmetry P1 within the tolerance used, so tensors' entries that DFT's P2_1/m forbids, and small differences between its equal sites, shouldn't be trusted. This potential isn't exactly invariant under rotation, so that need not be a real distortion. No separate long-range electric term is added to the phonons, so the splitting of longitudinal from transverse optical modes is missing at Γ and rough near it. Values above room temperature assume that the phase survives.

## Thermal conductivity of the lattice of polymorph S6

The potential here is PET-MAD (pet-mad-s v1.6.0), an open one that learned r²SCAN and covers these elements. It has no spin–orbit coupling, and no bar covers that. Po is given a mass of 208.98, and the heat and damage of radioactive decay are left out.

Phonons carry heat in two ways. Each mode travels as a particle until it is scattered, which gives κ = Σ c·v·v·τ/V from its heat capacity c, group velocity v and lifetime τ. Where branches lie closer together than their widths, heat also passes between them like a wave. That second part, the coherence, comes from the terms of the Green–Kubo formula that join two different branches at one wave vector, each weighted by a Lorentzian of their difference in frequency with the sum of their widths. It is negligible in simple crystals, but its share grows with temperature, and it can dominate in large or soft cells. Both need the modes' widths, and so the cubic part of the energy.

### Polymorph S6

The structure (10 atoms in the primitive cell) is at rest in the potential, and its harmonic constants come from a supercell of 400 atoms.

#### How anharmonic it is

Six supercells were drawn at each temperature from the harmonic phonons' own distribution of displacements, with zero-point motion and without modes under 0.3 THz. The measure is the rms of the force that the harmonic constants miss, over the rms of the whole force. Perturbation theory is taken here to be rough where that passes 0.4.

| T (K) | All atoms | O | Pt | Po |
| --- | --- | --- | --- | --- |
| 100 | 0.189 | 0.177 | 0.166 | 0.269 |
| 300 | 0.226 | 0.216 | 0.176 | 0.309 |
| 600 | 0.304 | 0.299 | 0.229 | 0.388 |

#### Third-order force constants

Each atom of the primitive cell was moved by ±0.03 Å along each axis, together with each atom within 5.06 Å of it, in a supercell of 120 atoms. That took 13,464 supercells. From the force F on a third atom, Φ = −[F(+,+) − F(+,−) − F(−,+) + F(−,−)]/(4h²), where h is the step. The constants were kept for the 6,682 ordered sets of three atoms, the first in the primitive cell, that all lie within that range of one another. They should not depend on the order of the three, and averaging over the orders changed them by 1.04%. They should also sum to zero over any one atom, since moving the whole crystal costs nothing. The cut-off breaks that rule slightly, and restoring it changed them by 3.16%.

#### Widths

A mode decays into two others, or merges with one, at a rate given by the golden rule, and its width is that rate over 2π. The sum runs over a mesh of 910 wave vectors, of which 456 are distinct, with tetrahedra for the conservation of energy. Natural isotopes add a width that doesn't depend on temperature. Widths here are full widths in THz, and a lifetime is τ = 1/(2π × width). These are the optical modes at Γ. The rule fails for a mode that is wider than its frequency, and overstates the isotopes' width in a flat branch. No separate long-range electric term is added to the phonons, so the splitting of longitudinal from transverse optical modes is missing at Γ and rough near it.

| Mode | THz | Width at 100 K | 300 K | 600 K | From isotopes | Lifetime at 300 K (ps) |
| --- | --- | --- | --- | --- | --- | --- |
| 4 | 1.56 | 0.0115 | 0.0643 | 0.1450 | 0.0000 | 2.47 |
| 5 | 2.72 | 0.0064 | 0.0303 | 0.0665 | 0.0000 | 5.25 |
| 6 | 2.89 | 0.0132 | 0.0468 | 0.0978 | 0.0001 | 3.40 |
| 7 | 3.03 | 0.0076 | 0.0275 | 0.0578 | 0.0005 | 5.67 |
| 8 | 3.24 | 0.0204 | 0.0638 | 0.1296 | 0.0000 | 2.49 |
| 9 | 3.94 | 0.0142 | 0.0674 | 0.1488 | 0.0002 | 2.35 |
| 10 | 4.39 | 0.0131 | 0.0441 | 0.0922 | 0.0003 | 3.59 |
| 11 | 5.36 | 0.0178 | 0.0617 | 0.1275 | 0.0000 | 2.58 |
| 12 | 5.46 | 0.0084 | 0.0283 | 0.0586 | 0.0002 | 5.60 |
| 13 | 8.79 | 0.0427 | 0.1786 | 0.3766 | 0.0003 | 0.889 |
| 14 | 9.33 | 0.0161 | 0.0659 | 0.1383 | 0.0013 | 2.37 |
| 15 | 10.39 | 0.0437 | 0.1703 | 0.3547 | 0.0007 | 0.931 |
| 16 | 10.91 | 0.0827 | 0.2770 | 0.5668 | 0.0011 | 0.572 |
| 17 | 11.23 | 0.0961 | 0.3301 | 0.6758 | 0.0010 | 0.481 |
| 18 | 11.82 | 0.0871 | 0.2544 | 0.5110 | 0.0019 | 0.621 |
| 19 | 12.35 | 0.0271 | 0.0800 | 0.1612 | 0.0053 | 1.87 |
| 20 | 12.70 | 0.0962 | 0.2500 | 0.4937 | 0.0019 | 0.632 |
| 21 | 13.42 | 0.1561 | 0.4276 | 0.8502 | 0.0059 | 0.367 |
| 22 | 14.54 | 0.0473 | 0.1228 | 0.2422 | 0.0042 | 1.25 |
| 23 | 14.90 | 0.0866 | 0.2012 | 0.3889 | 0.0029 | 0.780 |
| 24 | 15.24 | 0.1188 | 0.2718 | 0.5230 | 0.0024 | 0.581 |
| 25 | 15.34 | 0.0556 | 0.1347 | 0.2623 | 0.0033 | 1.15 |
| 26 | 15.73 | 0.1105 | 0.2616 | 0.5061 | 0.0102 | 0.585 |
| 27 | 16.75 | 0.0972 | 0.2205 | 0.4230 | 0.0027 | 0.713 |
| 28 | 16.86 | 0.1192 | 0.2673 | 0.5113 | 0.0051 | 0.584 |
| 29 | 17.39 | 0.0310 | 0.0707 | 0.1356 | 0.0012 | 2.21 |
| 30 | 18.40 | 0.0561 | 0.1089 | 0.2024 | 0.0881 | 0.808 |

Over the whole mesh at 300 K, with the branches numbered by frequency and the means weighted by heat capacity:

| Branch | Mean THz | Heat capacity (kJ/(m³ K)) | Mean speed (km/s) | Mean width (THz) | Particle conductivity (mW/(m K)) |
| --- | --- | --- | --- | --- | --- |
| 1 | 1.30 | 97.0 | 1.443 | 0.0219 | 661.7 |
| 2 | 1.62 | 96.8 | 1.266 | 0.0238 | 816.3 |
| 3 | 1.89 | 96.7 | 1.074 | 0.0295 | 677.1 |
| 4 | 2.14 | 96.6 | 1.079 | 0.0296 | 294.3 |
| 5 | 2.62 | 96.1 | 0.852 | 0.0299 | 158.0 |
| 6 | 2.88 | 95.8 | 0.715 | 0.0372 | 97.7 |
| 7 | 3.18 | 95.4 | 1.127 | 0.0411 | 273.9 |
| 8 | 3.63 | 94.8 | 1.231 | 0.0506 | 218.6 |
| 9 | 4.02 | 94.2 | 1.001 | 0.0477 | 137.9 |
| 10 | 4.26 | 93.8 | 1.018 | 0.0458 | 160.6 |
| 11 | 4.85 | 92.8 | 0.616 | 0.0645 | 42.1 |
| 12 | 5.20 | 92.1 | 0.646 | 0.0343 | 69.1 |
| 13 | 8.60 | 83.4 | 3.046 | 0.2698 | 180.4 |
| 14 | 9.62 | 80.3 | 1.235 | 0.1857 | 55.0 |
| 15 | 10.37 | 77.9 | 1.692 | 0.2689 | 89.8 |
| 16 | 10.97 | 75.9 | 1.849 | 0.3329 | 61.4 |
| 17 | 11.61 | 73.7 | 1.756 | 0.3049 | 48.7 |
| 18 | 11.98 | 72.4 | 1.521 | 0.3530 | 32.1 |
| 19 | 12.39 | 71.0 | 1.161 | 0.2642 | 26.7 |
| 20 | 12.98 | 68.9 | 1.524 | 0.3525 | 28.7 |
| 21 | 13.39 | 67.4 | 1.419 | 0.4506 | 19.5 |
| 22 | 14.20 | 64.5 | 1.422 | 0.3719 | 21.8 |
| 23 | 14.62 | 63.0 | 0.991 | 0.2431 | 15.9 |
| 24 | 14.86 | 62.1 | 1.161 | 0.2158 | 23.6 |
| 25 | 15.47 | 59.9 | 0.961 | 0.1952 | 19.1 |
| 26 | 15.67 | 59.2 | 0.846 | 0.1808 | 15.5 |
| 27 | 16.41 | 56.6 | 0.921 | 0.1844 | 15.6 |
| 28 | 16.90 | 54.8 | 0.854 | 0.2198 | 11.6 |
| 29 | 17.86 | 51.4 | 1.250 | 0.0907 | 59.2 |
| 30 | 18.41 | 49.5 | 0.235 | 0.1737 | 1.1 |

The heat capacity comes to 2.33 MJ/(m³ K), and the last column to 4.33 W/(m K). The mean mode moves at 1.20 km/s and has a width of 0.15 THz, against a mean spacing between branches of 18.49/30 = 0.62 THz. Weighted by the particle conductivity, the median speed is 1.81 km/s, the median lifetime 6.7 ps and the median mean free path 11 nm.

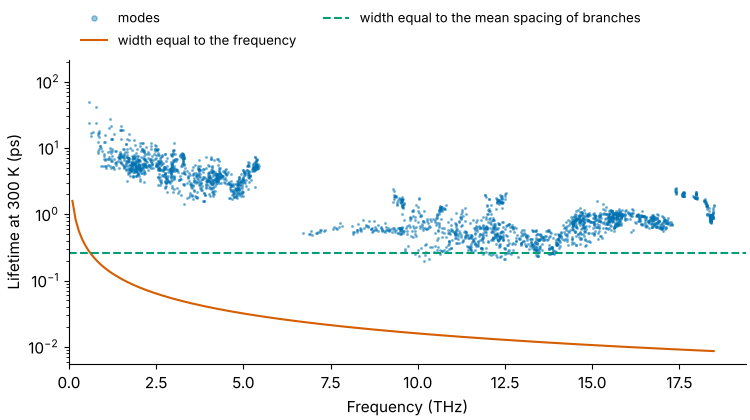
The lifetimes at 300 K of 2,500 modes of S6, picked at random from the mesh's distinct wave vectors. Modes below the dashed line overlap their neighbours, as do some above it where branches crowd. Below the solid line a mode would hardly oscillate, and none of those drawn lies there.

#### The conductivity

Conductivities are in W/(m K). x, y and z are the Cartesian axes in which the conventional cell's unit vectors are a = (1.000, 0.000, 0.000), b = (0.000, 1.000, 0.000), c = (−0.004, 0.000, 1.000).

| T (K) | xx | yy | zz | yz | xz | xy | Mean as particles | Mean between branches | Mean in total | Width ÷ frequency, capped at 100%, mean by heat capacity |
| --- | --- | --- | --- | --- | --- | --- | --- | --- | --- | --- |
| 50 | 6.085 | 40.446 | 31.111 | −0.293 | −3.016 | −0.177 | 25.875 | 0.006 | 25.881 | 0.2% |
| 100 | 2.919 | 21.691 | 14.222 | −0.141 | −1.336 | −0.062 | 12.909 | 0.034 | 12.944 | 0.4% |
| 150 | 1.949 | 14.954 | 9.186 | −0.092 | −0.875 | −0.032 | 8.609 | 0.087 | 8.697 | 0.8% |
| 200 | 1.485 | 11.500 | 6.814 | −0.068 | −0.664 | −0.020 | 6.460 | 0.140 | 6.600 | 1.1% |
| 300 | 1.038 | 8.023 | 4.584 | −0.045 | −0.462 | −0.011 | 4.333 | 0.216 | 4.548 | 1.7% |
| 400 | 0.820 | 6.253 | 3.519 | −0.034 | −0.362 | −0.007 | 3.268 | 0.262 | 3.531 | 2.3% |
| 500 | 0.691 | 5.170 | 2.893 | −0.027 | −0.301 | −0.005 | 2.625 | 0.293 | 2.918 | 2.9% |
| 600 | 0.607 | 4.438 | 2.481 | −0.023 | −0.260 | −0.004 | 2.193 | 0.315 | 2.509 | 3.5% |
| 750 | 0.526 | 3.697 | 2.072 | −0.018 | −0.218 | −0.003 | 1.759 | 0.339 | 2.098 | 4.4% |
| 900 | 0.473 | 3.198 | 1.801 | −0.015 | −0.190 | −0.002 | 1.468 | 0.356 | 1.824 | 5.2% |

At 300 K the principal values are 0.979, 4.64 and 8.02, and the terms between branches give 5% of the mean. From 300 to 600 K the mean goes as T to the power −0.86, where particles with a classical heat capacity would give −1. The value at 50 K hangs on few modes, and is the least sure.

With the heat capacity C, the mean conductivity gives the diffusivity κ/C, which sets how fast a change of temperature spreads, and the effusivity √(κC), which sets how much heat a surface takes up.

| T (K) | κ (W/(m K)) | C (MJ/(m³ K)) | Diffusivity (mm²/s) | Effusivity (W √s/(m² K)) |
| --- | --- | --- | --- | --- |
| 100 | 12.9 | 1.11 | 11.7 | 3790 |
| 300 | 4.55 | 2.33 | 1.95 | 3260 |
| 600 | 2.51 | 2.75 | 0.913 | 2630 |

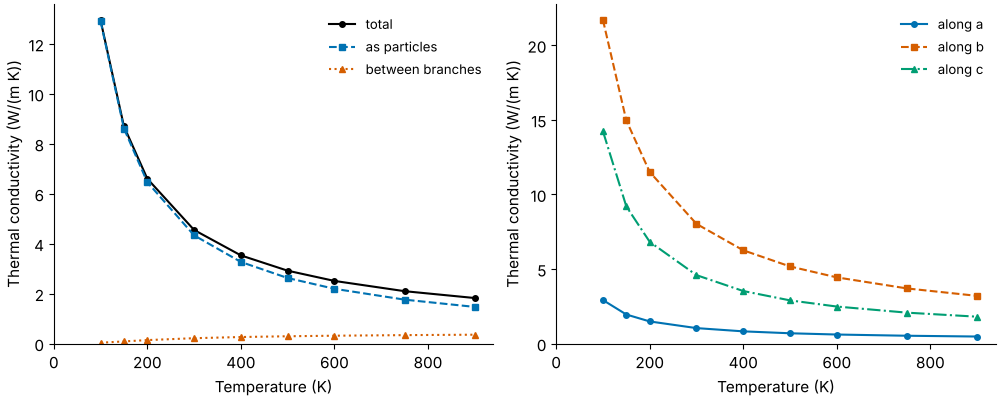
The lattice's thermal conductivity of S6, from the first run (on a mesh, with Lorentzian lines), as the mean over directions with its two parts (left), and in total along the conventional cell's axes (right).

#### Which phonons carry it

| Frequency (THz) | Particle conductivity at 300 K (mW/(m K)) |
| --- | --- |
| 0.00 to 0.92 | 546.6 |
| 0.92 to 1.85 | 1423.9 |
| 1.85 to 2.77 | 660.3 |
| 2.77 to 3.70 | 482.1 |
| 3.70 to 4.62 | 377.6 |
| 4.62 to 5.55 | 116.7 |
| 5.55 to 6.47 | 0.6 |
| 6.47 to 7.39 | 28.0 |
| 7.39 to 8.32 | 59.7 |
| 8.32 to 9.24 | 80.0 |
| 9.24 to 10.17 | 78.6 |
| 10.17 to 11.09 | 103.5 |
| 11.09 to 12.02 | 98.8 |
| 12.02 to 12.94 | 59.4 |
| 12.94 to 13.86 | 36.0 |
| 13.86 to 14.79 | 38.8 |
| 14.79 to 15.71 | 49.9 |
| 15.71 to 16.64 | 21.5 |
| 16.64 to 17.56 | 11.1 |
| 17.56 to 18.49 | 59.8 |

| Mean free path up to (nm) | Share of the particle conductivity |
| --- | --- |
| 0.48 | 0.5% |
| 0.96 | 3.9% |
| 1.9 | 10.0% |
| 3.9 | 23.1% |
| 7.7 | 39.9% |
| 15 | 63.7% |
| 31 | 77.1% |
| 62 | 89.2% |
| 124 | 96.8% |

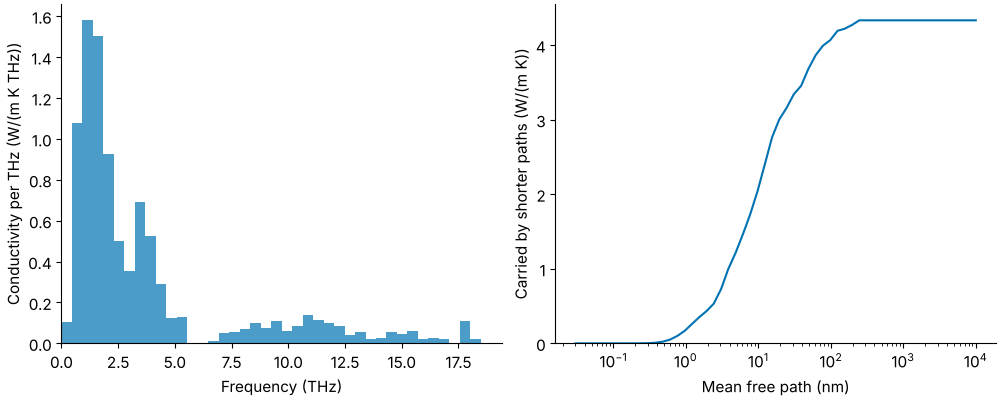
Which phonons of S6 carry the particle part of the conductivity at 300 K, by frequency (left) and accumulated over mean free path (right). Half of it comes from under 2.0 THz, and half from paths shorter than 11 nm.

Walls a distance L apart add a rate of about v/L to each mode. This is the mean conductivity with them, taking the terms between branches as unchanged, beside that of an isotopically pure crystal.

| T (K) | Large crystal | L = 10 nm | L = 30 nm | L = 100 nm | L = 1,000 nm | No isotopes |
| --- | --- | --- | --- | --- | --- | --- |
| 100 | 12.9 | 2.53 | 4.80 | 7.74 | 11.7 | 13.1 |
| 300 | 4.55 | 2.33 | 3.17 | 3.87 | 4.45 | 4.57 |
| 600 | 2.51 | 1.71 | 2.07 | 2.32 | 2.48 | 2.52 |

#### Convergence

At 300 K, as means over directions in W/(m K):

| Run | Wave vectors | Range of the constants (Å) | As particles | Between branches | Total |
| --- | --- | --- | --- | --- | --- |
| Main | 910 | 5.06 | 4.333 | 0.216 | 4.548 |
| Coarser mesh | 420 | 5.06 | 3.773 | 0.576 | 4.349 |
| Coarser mesh and shorter range | 420 | 4.14 | 5.730 | 0.613 | 6.342 |

The bar below also uses the test against r²SCAN+rVV10 that was made for the thermal expansion, in which the potential's harmonic forces were 0.95 times DFT's, and its anharmonic ones 0.92 times.

The runs' differences give an error bar on the mean at 300 K. Where the finer mesh gives more, what a mesh misses is taken to go as its spacing. The particle part goes as the harmonic constants to the power 3.5, over the square of the cubic ones, and the coherence roughly as the root of the harmonic ones. Scaling each set to match DFT's forces gives the last two rows.

| Source | Arithmetic | Change (W/(m K)) |
| --- | --- | --- |
| Mesh, carried on to an endless one | (4.548 − 4.349)/(∛(910/420) − 1) | 0.677 |
| Range of the constants | 6.342 − 4.349 | 1.993 |
| The potential against DFT, in the particle part | 4.333 × (0.92²/0.95^3.5 − 1) | 0.056 |
| The potential against DFT, in the coherence | 0.216 × (1/√0.95 − 1) | 0.006 |

The root of the sum of their squares is 2.106 W/(m K).

A finite mesh misses the longest sound waves, and relaxation times treat collisions that keep the crystal momentum as if they resisted the flow. Both tend to make the value too low, and leaving out four-phonon scattering and defects makes it too high.

### The polymorph's values

At 300 K the mean is 4.5 ± 2.1 W/(m K). That bar is the mean's alone, and covers the mesh and the range of the third-order constants, and the potential's difference from DFT. It doesn't cover the harmonic supercell's size, four-phonon scattering, the shift of frequencies with temperature or defects, which may matter more.

At 300 K S6 conducts 1.04, 8.02 and 4.59 W/(m K) along its conventional axes a, b and c. Half of its particle part comes from mean free paths under 11 nm, and grains of 30 nm would bring the mean down to 3.17 W/(m K).

A screw axis or glide plane pairs bands on the zone's faces. Where the mesh has points there, their heat can be counted as coherence, so that share may be too high and the particle part too low. The total is hardly affected, but the figures for grains and free paths rest on the particle part. In S6 a shorter range for the third-order constants changes the value by 46%, so it isn't converged in that range. As relaxed in the potential, S6 has only the symmetry P1 within the tolerance used, so tensors' entries that DFT's P2_1/m forbids, and small differences between its equal sites, shouldn't be trusted. This potential isn't exactly invariant under rotation, so that need not be a real distortion. No separate long-range electric term is added to the phonons, so the splitting of longitudinal from transverse optical modes is missing at Γ and rough near it. The values are for a perfect crystal, and assume that the phase survives at each temperature.



